# Simulated properties of RbVPo3, polymorph S6

The nominal charges in RbVPo3 are Rb +1, V +5 and Po -2. A structure search gave the polymorphs and their orderings their names. PET-MAD and PET-OMat are open learned potentials, and are named wherever they're used. Our DFT code, like VASP, is a plane-wave DFT code. r²SCAN+EpsX is a hybrid whose share of exact exchange is set by the crystal's calculated ε∞. These logs supplement a report on the compound, whose other calculations supply the inputs that aren't derived here.

S6, an ordered state, as relaxed in r²SCAN+rVV10 with no U, in fractional coordinates:
P-1; a 6.486, b 7.345, c 7.700, α 85.8, β 87.7, γ 78.1
Rb 2i 0.302 0.747 0.605
V 2i 0.554 0.808 0.081
Po 2i 0.246 0.070 0.192
Po 2i 0.173 0.270 0.671
Po 2i 0.280 0.574 0.090
Rb has 10 Po at 3.76–4.26 Å; V has 4 Po at 2.61–2.71 Å; Po–Po contacts of 3.14 Å.
By those neighbours, the Rb polyhedra share corners, edges and faces with one another and form a three-dimensional network; the V polyhedra share edges with one another and form isolated groups. All the bonds between cations and anions together form a three-dimensional network.

A calculation below may use another cell or other axes, or relax the structure again.

## Magnetism of RbVPo3, polymorph S6

These runs are our DFT code's, and start from VASP's structure. Unless another functional is named they are based on r²SCAN, with a Hubbard U where the polymorph has one.

These runs look for the magnetic ground state. They fix a Hubbard U, try several fillings of the open shells, and go on to compare spin orders where there are any to compare.

Starting structure, polymorph S6, as r²SCAN+rVV10 relaxed it
atoms  volume (Å³ an atom)
10     35.786

The state that goes on, after relaxation of the cell and atoms in r²SCAN+D4, polymorph S6
state    atoms  volume (Å³ an atom)  space group  E (eV)         gap (eV)  moments (μB)
start 1  10     36.342               P-1          -113826.59943  0.31      none

The lowest order after its own relaxation in r²SCAN+D4, polymorph S6
state         atoms  volume (Å³ an atom)  space group  E (eV)         gap (eV)  moments (μB)
lowest order  10     36.342               P-1          -113826.59943  0.31      none

Our DFT code, high-frequency dielectric tensor by linear response in HSE06, polymorph S6, and the hybrid's share of exact exchange
 14.092   -2.640   -0.681
 -2.640   14.954    0.401
 -0.681    0.401    7.552
3 / trace = 3 / 36.598 = 0.082
Our DFT code warned that the k-mesh looks too coarse for this response.

Our DFT code, polymorph S6: the final runs once more, on the same structure and k-mesh, started with large moments
method          seeded Σ|m| (μB)  largest site moment (μB)  net moment (μB)  gap (eV)  E (eV)        above the earlier run (meV a cell)
r2SCAN+EpsX+D4  10.0              1.57                      0.25             0.000     -113819.9699  -371
HSE06+D4        10.0              1.79                      0.50             0.000     -113745.8521  -562
a run that keeps moments and lies lower shows that the earlier one without any was an excited state. The structure wasn't relaxed again

### Limits

An order is the lowest only among the collinear ones that were tried, and on the one state of the open shells that they started from. Any temperature is for classical spins with fitted couplings. For an open f shell that isn't half filled, those leave out the shell's large anisotropy, and the temperature is no prediction.

## Thermal expansion and heat capacity of polymorph S6

The potential here is PET-MAD (pet-mad-s v1.6.0), an open one that learned r²SCAN and covers these elements. It has no spin–orbit coupling, and no bar covers that. Po is given a mass of 208.98, and the heat and damage of radioactive decay are left out.

A harmonic crystal doesn't expand. A real one does because its frequencies change with strain, so that straining it can lower the phonons' free energy at the cost of some elastic energy. Two routes are taken. The first expands to first order about the static structure, which gives every direction. The second finds the least of the free energy over several volumes, which also gives the bulk modulus against temperature, but it keeps the static shape of the cell at each volume. Neither includes the change of frequency that the phonons' own amplitudes bring.

### Polymorph S6

The structure (P-1, 10 atoms) was taken from DFT and relaxed again in PET-MAD, since phonons need a structure at rest in the forces that are used. Its volume went from 35.786 to 36.250 Å³ per atom, a change of 1.3%, and the furthest that an atom moved within the cell was 0.142 Å. The conventional cell is then a = 6.531, b = 7.403 and c = 7.666 Å, with α = 87.6°, β = 87.0° and γ = 78.5°.

The force constants come from moving each of the 10 atoms of the primitive cell by ±0.02 Å along three axes, in a supercell of 150 atoms whose shortest repeat is 18.6 Å. On a mesh of 14×12×10 wave vectors, which avoids Γ, the frequencies reach 8.34 THz and average 2.95 THz. The lowest is 0.06 THz, so none is imaginary.

The mesh's modes are spread as follows, per atom of the crystal. Each mode is divided among the elements by their shares of its kinetic energy.

| Frequency (THz) | All | V | Rb | Po |
| --- | --- | --- | --- | --- |
| 0.00 to 0.28 | 0.0065 | 0.0004 | 0.0007 | 0.0054 |
| 0.28 to 0.56 | 0.0445 | 0.0029 | 0.0043 | 0.0374 |
| 0.56 to 0.83 | 0.1813 | 0.0085 | 0.0121 | 0.1606 |
| 0.83 to 1.11 | 0.2535 | 0.0080 | 0.0178 | 0.2276 |
| 1.11 to 1.39 | 0.2181 | 0.0045 | 0.0236 | 0.1900 |
| 1.39 to 1.67 | 0.3061 | 0.0082 | 0.0507 | 0.2471 |
| 1.67 to 1.95 | 0.3230 | 0.0119 | 0.1336 | 0.1775 |
| 1.95 to 2.23 | 0.3742 | 0.0110 | 0.1849 | 0.1783 |
| 2.23 to 2.50 | 0.3756 | 0.0129 | 0.1576 | 0.2050 |
| 2.50 to 2.78 | 0.0173 | 0.0002 | 0.0105 | 0.0065 |
| 2.78 to 3.06 | 0.1000 | 0.0038 | 0.0025 | 0.0937 |
| 3.34 to 3.62 | 0.2000 | 0.0013 | 0.0015 | 0.1972 |
| 6.12 to 6.40 | 0.0667 | 0.0581 | 0.0000 | 0.0085 |
| 6.40 to 6.68 | 0.1040 | 0.0914 | 0.0000 | 0.0126 |
| 6.68 to 6.95 | 0.0293 | 0.0260 | 0.0000 | 0.0032 |
| 7.23 to 7.51 | 0.0698 | 0.0618 | 0.0000 | 0.0079 |
| 7.51 to 7.79 | 0.1023 | 0.0901 | 0.0000 | 0.0121 |
| 7.79 to 8.07 | 0.1193 | 0.1046 | 0.0000 | 0.0147 |
| 8.07 to 8.35 | 0.1087 | 0.0941 | 0.0000 | 0.0145 |

#### Heat capacity and entropy

With x = hν/kT, a mode adds k·x²eˣ/(eˣ − 1)² to the heat capacity, k[x/(eˣ − 1) − ln(1 − e⁻ˣ)] to the entropy, and hν/2 + kT ln(1 − e⁻ˣ) to the free energy. These are averaged over the mesh, and given per atom. The mean square frequency is 14.25 THz², which corresponds to a Debye temperature of (h/k)·√(5⟨ν²⟩/3) = 234 K.

| T (K) | Free energy (meV) | Energy (meV) | Entropy (k) | Cv (k) | Cv (J/(g K)) |
| --- | --- | --- | --- | --- | --- |
| 0 | 18.33 | 18.33 | 0.0000 | 0.0000 | 0.0000 |
| 30 | 17.62 | 19.68 | 0.7945 | 1.2736 | 0.0694 |
| 40 | 16.76 | 20.93 | 1.2117 | 1.6210 | 0.0883 |
| 50 | 15.54 | 22.44 | 1.6007 | 1.8604 | 0.1013 |
| 75 | 11.17 | 26.89 | 2.4332 | 2.2348 | 0.1217 |
| 100 | 5.17 | 31.97 | 3.1094 | 2.4605 | 0.1340 |
| 125 | −2.15 | 37.44 | 3.6753 | 2.6067 | 0.1420 |
| 150 | −10.61 | 43.16 | 4.1598 | 2.7042 | 0.1473 |
| 200 | −30.31 | 55.09 | 4.9552 | 2.8184 | 0.1535 |
| 250 | −53.08 | 67.37 | 5.5913 | 2.8786 | 0.1568 |
| 300 | −78.34 | 79.86 | 6.1195 | 2.9135 | 0.1587 |
| 350 | −105.70 | 92.46 | 6.5703 | 2.9354 | 0.1599 |
| 400 | −134.88 | 105.14 | 6.9633 | 2.9500 | 0.1607 |
| 450 | −165.64 | 117.88 | 7.3114 | 2.9602 | 0.1612 |
| 500 | −197.83 | 130.65 | 7.6237 | 2.9675 | 0.1616 |
| 600 | −265.93 | 156.27 | 8.1657 | 2.9772 | 0.1621 |
| 700 | −338.33 | 181.95 | 8.6251 | 2.9831 | 0.1625 |
| 800 | −414.41 | 207.67 | 9.0237 | 2.9869 | 0.1627 |
| 900 | −493.71 | 233.42 | 9.3756 | 2.9896 | 0.1628 |
| 1000 | −575.89 | 259.20 | 9.6907 | 2.9915 | 0.1629 |

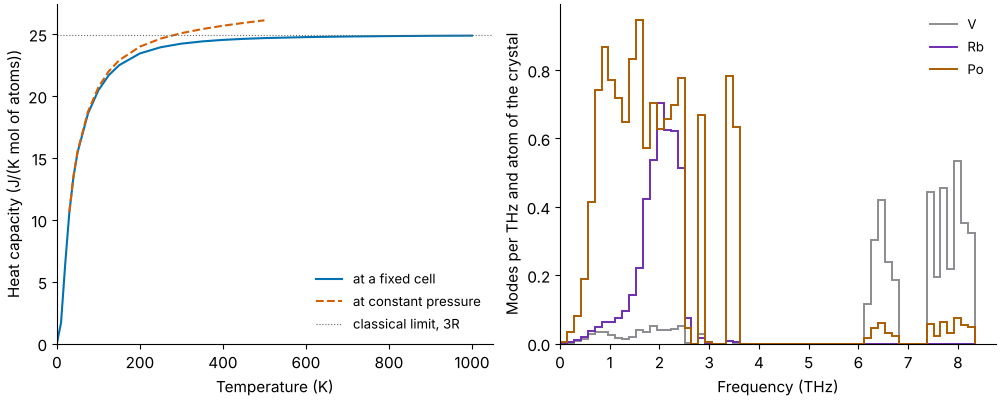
The lattice's heat capacity in S6 (left), and the density of the phonons from which it comes, divided among the elements by their shares of each mode's kinetic energy (right). The curve at constant pressure ends before the strain from warming passes 1.7% in the mean or 3% in one direction.

#### Stiffness

The cell was strained by ±0.6% in each of the six Voigt directions, with shears as engineering strains, and its atoms were relaxed each time. x, y and z are the Cartesian axes in which the conventional cell's unit vectors are a = (1.000, −0.002, 0.010), b = (0.202, 0.979, −0.015), c = (0.042, 0.050, 0.998). Stresses are in GPa, and positive in tension.

| Strain | xx | yy | zz | yz | xz | xy | Energy (meV/atom) | Largest shift (Å) |
| --- | --- | --- | --- | --- | --- | --- | --- | --- |
| +xx | 0.190 | 0.066 | 0.046 | 0.015 | −0.025 | −0.015 | 0.132 | 0.017 |
| −xx | −0.207 | −0.069 | −0.051 | −0.016 | 0.027 | 0.017 | 0.139 | 0.015 |
| +yy | 0.065 | 0.279 | 0.037 | 0.003 | −0.024 | 0.043 | 0.191 | 0.010 |
| −yy | −0.070 | −0.293 | −0.040 | −0.003 | 0.025 | −0.045 | 0.197 | 0.010 |
| +zz | 0.048 | 0.038 | 0.120 | −0.002 | −0.003 | 0.003 | 0.082 | 0.014 |
| −zz | −0.050 | −0.039 | −0.124 | 0.001 | 0.004 | −0.002 | 0.084 | 0.014 |
| +yz | 0.016 | 0.003 | −0.002 | 0.051 | 0.000 | −0.003 | 0.035 | 0.010 |
| −yz | −0.016 | −0.003 | 0.000 | −0.051 | 0.001 | 0.003 | 0.035 | 0.010 |
| +xz | −0.028 | −0.025 | −0.004 | 0.000 | 0.054 | 0.016 | 0.037 | 0.011 |
| −xz | 0.025 | 0.024 | 0.003 | 0.000 | −0.055 | −0.015 | 0.037 | 0.011 |
| +xy | −0.017 | 0.044 | 0.002 | −0.003 | 0.016 | 0.057 | 0.039 | 0.007 |
| −xy | 0.015 | −0.044 | −0.003 | 0.003 | −0.015 | −0.056 | 0.039 | 0.007 |

Each column of the stiffness is the difference between two such stresses over 0.012. So C₁₁ = (0.190 − (−0.207))/0.012 = 33.1 GPa. Making the matrix symmetric and giving it the relaxed structure's symmetry changes no entry by more than 0.1 GPa.

| C (GPa) | xx | yy | zz | yz | xz | xy |
| --- | --- | --- | --- | --- | --- | --- |
| xx | 33.1 | 11.2 | 8.2 | 2.6 | −4.4 | −2.6 |
| yy | 11.2 | 47.7 | 6.5 | 0.5 | −4.1 | 7.3 |
| zz | 8.2 | 6.5 | 20.4 | −0.2 | −0.5 | 0.4 |
| yz | 2.6 | 0.5 | −0.2 | 8.5 | −0.1 | −0.5 |
| xz | −4.4 | −4.1 | −0.5 | −0.1 | 9.1 | 2.5 |
| xy | −2.6 | 7.3 | 0.4 | −0.5 | 2.5 | 9.4 |

Its least eigenvalue is 5.1 GPa, so it resists every strain. Its inverse is the compliance S, and one over the sum of S's upper left nine entries is the static bulk modulus under even pressure, 14.0 GPa.

#### Grüneisen parameters

The force constants were calculated again in each of the twelve strained cells. A mode with eigenvector e and angular frequency ω then has γᵢ = −⟨e|∂D/∂εᵢ|e⟩/(2ω²) = −∂ln ω/∂εᵢ, where D is the dynamical matrix, and its volume parameter is the mean of γ along x, y and z. The optical modes at Γ are these. Modes within 0.005 THz share their mean. No separate long-range electric term is added to the phonons, so the splitting of longitudinal from transverse optical modes is missing at Γ and rough near it.

| Mode | THz | Mostly | γ xx | γ yy | γ zz | γ volume |
| --- | --- | --- | --- | --- | --- | --- |
| 4 | 0.70 | Po 94% | 5.69 | 2.44 | 1.00 | 3.05 |
| 5 | 0.98 | Po 90% | 1.40 | −0.41 | 0.79 | 0.59 |
| 6 | 1.13 | Po 84% | 2.00 | 0.55 | 0.38 | 0.98 |
| 7 | 1.31 | Po 89% | 1.04 | 0.16 | 1.30 | 0.83 |
| 8 | 1.50 | Po 74% | 1.59 | 1.16 | 0.82 | 1.19 |
| 9 | 1.55 | Po 94% | 2.50 | 0.75 | 1.60 | 1.62 |
| 10 | 1.63 | Po 72% | 0.31 | 0.54 | 1.22 | 0.69 |
| 11 | 1.81 | Rb 73% | 3.68 | 1.56 | 2.61 | 2.62 |
| 12 | 1.85 | Po 77% | 0.74 | 1.95 | 1.49 | 1.39 |
| 13 | 1.89 | Po 53% | 0.04 | 0.39 | 1.70 | 0.71 |
| 14 | 1.98 | Po 84% | 1.81 | 1.15 | 1.42 | 1.46 |
| 15 | 2.05 | Po 52% | 1.40 | 1.13 | 1.61 | 1.38 |
| 16 | 2.13 | Rb 57% | 2.78 | 0.65 | 1.70 | 1.71 |
| 17 | 2.18 | Rb 78% | 1.56 | 0.48 | 2.91 | 1.65 |
| 18 | 2.23 | Po 94% | 0.46 | 1.21 | 0.45 | 0.70 |
| 19 | 2.39 | Rb 66% | 0.43 | 3.59 | 1.62 | 1.88 |
| 20 | 2.47 | Po 77% | 1.10 | 1.95 | 1.03 | 1.36 |
| 21 | 2.48 | Rb 68% | 0.64 | 3.72 | 1.08 | 1.82 |
| 22 | 2.92 | Po 94% | 1.06 | 0.58 | 0.25 | 0.63 |
| 23 | 3.49 | Po 100% | −0.08 | 0.90 | 0.35 | 0.39 |
| 24 | 3.57 | Po 98% | 0.94 | 0.27 | 0.31 | 0.51 |
| 25 | 6.22 | V 87% | 0.60 | 0.90 | 0.35 | 0.62 |
| 26 | 6.48 | V 88% | 0.90 | 1.28 | 0.53 | 0.90 |
| 27 | 7.45 | V 88% | 0.57 | 0.64 | 0.03 | 0.41 |
| 28 | 7.75 | V 87% | 0.15 | −0.24 | 0.21 | 0.04 |
| 29 | 8.10 | V 88% | 0.25 | 0.37 | 0.08 | 0.23 |
| 30 | 8.35 | V 87% | 0.56 | 0.25 | 0.30 | 0.37 |

Over the whole mesh, with the branches numbered by frequency at each wave vector:

| Branch | Range (THz) | Mean γ | Its standard deviation | Heat capacity at 300 K (k) | Mostly |
| --- | --- | --- | --- | --- | --- |
| 1 | 0.06 to 0.81 | 1.97 | 0.61 | 0.996 | Po 86% |
| 2 | 0.14 to 0.94 | 1.96 | 0.56 | 0.999 | Po 88% |
| 3 | 0.18 to 1.03 | 2.29 | 0.56 | 0.998 | Po 90% |
| 4 | 0.69 to 1.11 | 2.09 | 0.63 | 0.998 | Po 90% |
| 5 | 0.93 to 1.20 | 1.45 | 0.61 | 0.998 | Po 91% |
| 6 | 1.04 to 1.38 | 1.17 | 0.44 | 0.997 | Po 85% |
| 7 | 1.10 to 1.48 | 1.04 | 0.22 | 0.996 | Po 87% |
| 8 | 1.30 to 1.55 | 1.13 | 0.20 | 0.996 | Po 85% |
| 9 | 1.46 to 1.61 | 1.20 | 0.33 | 0.995 | Po 83% |
| 10 | 1.53 to 1.72 | 1.09 | 0.34 | 0.995 | Po 77% |
| 11 | 1.61 to 1.83 | 1.61 | 0.43 | 0.994 | Po 60% |
| 12 | 1.68 to 1.90 | 1.59 | 0.47 | 0.993 | Po 52% |
| 13 | 1.80 to 1.99 | 1.33 | 0.41 | 0.993 | Po 56% |
| 14 | 1.87 to 2.03 | 1.55 | 0.41 | 0.992 | Rb 52% |
| 15 | 1.95 to 2.11 | 1.56 | 0.30 | 0.991 | Rb 52% |
| 16 | 2.00 to 2.20 | 1.42 | 0.27 | 0.991 | Po 51% |
| 17 | 2.11 to 2.25 | 1.39 | 0.22 | 0.990 | Rb 49% |
| 18 | 2.19 to 2.33 | 1.32 | 0.26 | 0.989 | Po 54% |
| 19 | 2.23 to 2.44 | 1.51 | 0.23 | 0.988 | Rb 50% |
| 20 | 2.30 to 2.48 | 1.51 | 0.19 | 0.988 | Po 52% |
| 21 | 2.39 to 2.55 | 1.43 | 0.19 | 0.987 | Po 63% |
| 22 | 2.85 to 2.92 | 0.63 | 0.07 | 0.982 | Po 94% |
| 23 | 3.34 to 3.52 | 0.39 | 0.04 | 0.975 | Po 99% |
| 24 | 3.39 to 3.58 | 0.49 | 0.05 | 0.974 | Po 98% |
| 25 | 6.23 to 6.47 | 0.68 | 0.04 | 0.918 | V 87% |
| 26 | 6.48 to 6.74 | 0.83 | 0.03 | 0.912 | V 89% |
| 27 | 7.45 to 7.56 | 0.39 | 0.02 | 0.888 | V 89% |
| 28 | 7.71 to 7.85 | 0.11 | 0.05 | 0.881 | V 88% |
| 29 | 7.90 to 8.10 | 0.27 | 0.03 | 0.874 | V 88% |
| 30 | 8.06 to 8.34 | 0.31 | 0.04 | 0.868 | V 86% |

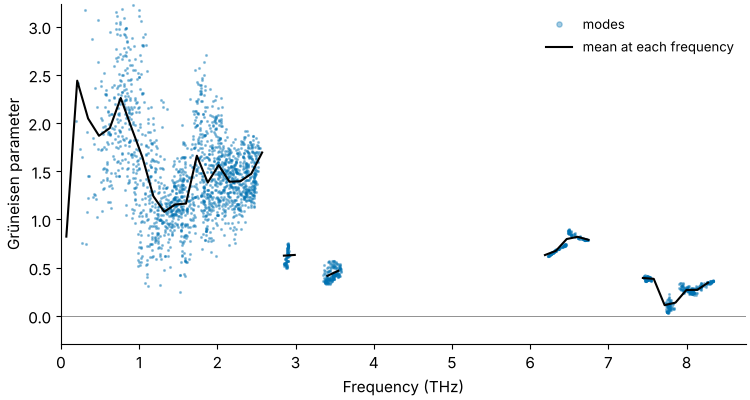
The volume Grüneisen parameters of 2,500 modes of S6 picked at random from the mesh, of which 7 lie outside the plot. A positive one softens as the crystal swells. Modes with a negative one hold 0.0% of the heat capacity at 300 K.

#### Expansion to first order

Warming at a fixed cell builds up a thermal pressure, positive in compression, whose slope with temperature is Σ c·γᵢ/V over the modes, where c is a mode's heat capacity. Letting the cell yield turns that into α = S·Σ c·γ/V. At 300 K, Cv = 2.9135 k per atom and V = 36.250 Å³ per atom, so Cv/V = 1.1097 MPa/K.

| Direction | γ, weighted by heat capacity | Thermal pressure's slope (MPa/K) | α (10⁻⁶/K) |
| --- | --- | --- | --- |
| xx | 1.362 | 1.511 | 26.10 |
| yy | 1.106 | 1.227 | 19.47 |
| zz | 1.161 | 1.288 | 47.53 |
| yz | 0.050 | 0.055 | −3.55 |
| xz | −0.193 | −0.214 | 10.31 |
| xy | −0.188 | −0.209 | −35.21 |

The first three add up to a volume coefficient of 93.1×10⁻⁶/K, and the shears are engineering strains. The tensor's principal values are 4.8, 38.0, 50.3×10⁻⁶/K. Zero-point motion alone swells the static cell by 0.45% in volume. The heat capacity at constant pressure adds T·V·α·C·α, which is 0.1020 k per atom at 300 K.

| T (K) | γ = αBV/Cv | α along a (10⁻⁶/K) | along b | along c | α volume | Volume over the static one (%) | Cp (J/(K mol of atoms)) |
| --- | --- | --- | --- | --- | --- | --- | --- |
| 30 | 1.507 | 16.08 | 4.44 | 27.89 | 52.20 | 0.514 | 10.617 |
| 40 | 1.451 | 18.62 | 6.46 | 34.20 | 63.97 | 0.573 | 13.533 |
| 50 | 1.411 | 20.17 | 7.87 | 38.08 | 71.41 | 0.641 | 15.553 |
| 75 | 1.336 | 22.40 | 9.92 | 42.87 | 81.19 | 0.833 | 18.745 |
| 100 | 1.283 | 23.69 | 10.99 | 44.90 | 85.83 | 1.043 | 20.700 |
| 125 | 1.247 | 24.52 | 11.62 | 45.93 | 88.42 | 1.261 | 21.994 |
| 150 | 1.224 | 25.07 | 12.02 | 46.52 | 90.00 | 1.484 | 22.882 |
| 200 | 1.197 | 25.72 | 12.46 | 47.14 | 91.74 | 1.939 | 23.984 |
| 250 | 1.183 | 26.06 | 12.69 | 47.44 | 92.61 | 2.400 | 24.634 |
| 300 | 1.175 | 26.26 | 12.81 | 47.60 | 93.10 | 2.864 | 25.073 |
| 350 | 1.170 | 26.39 | 12.89 | 47.70 | 93.40 | 3.331 | 25.402 |
| 400 | 1.167 | 26.47 | 12.95 | 47.77 | 93.60 | 3.798 | 25.670 |
| 450 | 1.164 | 26.53 | 12.98 | 47.82 | 93.74 | 4.267 | 25.901 |
| 500 | 1.163 | 26.57 | 13.01 | 47.85 | 93.84 | 4.736 | 26.108 |

Under 30 K the mesh is too coarse for the few modes that count. By 600 K the strain from warming has passed 1.7% in the mean or 3% in one direction, and a theory of first order gives no value.

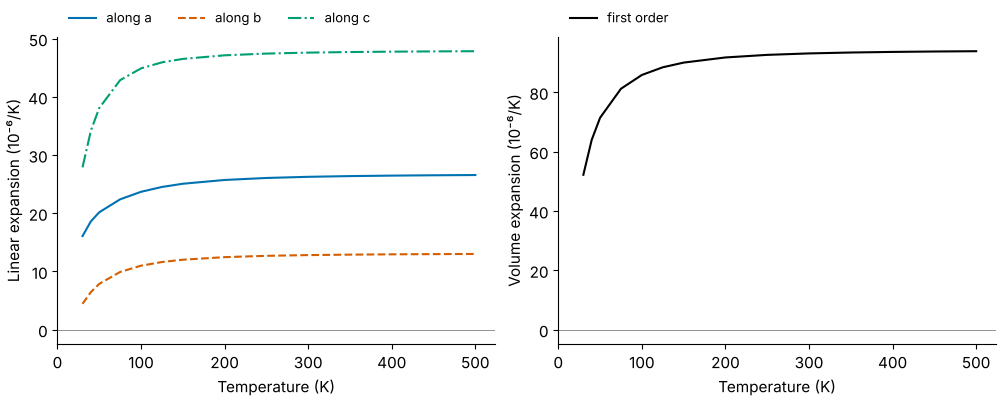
The coefficients of thermal expansion of S6, along the conventional cell's axes to first order (left) and of its volume (right). The first-order curves end before the strain from warming passes 1.7% in the mean or 3% in one direction.

#### The quasi-harmonic approximation over volume

At each of these volumes the cell's shape and the atoms were relaxed in the static potential, and the phonons were calculated again. Energies are in meV per atom, the static one being measured from the static minimum.

| Change (%) | Volume (Å³/atom) | Static energy | Static pressure (GPa) | Lowest mode (THz) | Mean (THz) | Phonons' free energy at 0 K | 300 K | 600 K | 900 K | In the fit |
| --- | --- | --- | --- | --- | --- | --- | --- | --- | --- | --- |
| 0.0 | 36.250 | 0.00 | 0.000 | 0.06 | 2.954 | 18.33 | −78.34 | −265.93 | −493.71 | no |
| 1.0 | 36.613 | 0.15 | −0.134 | 0.05 | 2.931 | 18.19 | −79.27 | −267.78 | −496.48 | no |
| 2.0 | 36.975 | 0.60 | −0.254 | 0.06i | 2.909 | 18.05 | −80.22 | −269.66 | −499.29 | no |
| 3.5 | 37.519 | 1.73 | −0.411 | 0.10i | 2.879 | 17.86 | −81.47 | −272.13 | −502.98 | no |
| 5.0 | 38.063 | 3.37 | −0.555 | 0.12i | 2.851 | 17.68 | −82.61 | −274.37 | −506.32 | no |
| 7.0 | 38.788 | 6.25 | −0.713 | 0.13i | 2.818 | 17.48 | −84.06 | −277.23 | −510.61 | no |
| 9.5 | 39.694 | 10.83 | −0.903 | 0.14i | 2.777 | 17.23 | −85.94 | −280.97 | −516.20 | no |

The scan's 2 volumes below the static one aren't shown, and the fit uses none of them.

Modes that are imaginary or under 0.1 THz are left out of the sums, and take their entropy with them. So the fit uses the longest run of volumes round the static one in which a real lowest mode keeps a third of its frequency, the share that is left out changes by under 0.05%, the cell relaxed, and the results lie on smooth curves.

Fewer than five volumes remain, or the least free energy lies outside them even at 0 K, so this route gives no value.

#### Error bars

The first-order calculation was repeated with a supercell of 70 atoms, a mesh of 10×8×8 and strains of ±1.0%. Its lowest mode is 0.12 THz. At 300 K the two runs give the following.

| Run | α along a (10⁻⁶/K) | along b | along c | α volume | γ = αBV/Cv | Static B (GPa) | Cp (J/(K mol of atoms)) | Entropy (J/(K mol of atoms)) |
| --- | --- | --- | --- | --- | --- | --- | --- | --- |
| Main | 26.26 | 12.81 | 47.60 | 93.10 | 1.17 | 14.00 | 25.07 | 50.88 |
| Repeated | 26.27 | 13.01 | 48.74 | 94.91 | 1.20 | 14.01 | 25.11 | 50.92 |

The potential was tested against r²SCAN+rVV10 in a cell of 20 atoms of S6, at rest and with every atom moved at random by about 0.06 Å along each axis, one way and then the opposite way. The part of the forces that changes sign is harmonic, and the part that keeps its sign is anharmonic.

| Part | DFT's rms force (eV/Å) | The potential's over DFT's, by least squares | Rms miss |
| --- | --- | --- | --- |
| Harmonic | 0.3163 | 0.98 | 12% |
| Anharmonic | 0.0506 | 0.86 | 26% |

Scaling each set of constants to match DFT gives a further row. The expansion goes as the cubic constants over the square of the harmonic ones, γ as their plain ratio, B as the harmonic ones, and the entropy as −1.5R times their logarithm.

| Value | Source | Arithmetic | Change |
| --- | --- | --- | --- |
| Volume expansion, first order (10⁻⁶/K) | supercell, mesh and strain | 94.91 − 93.10 | 1.81 |
| Volume expansion, first order (10⁻⁶/K) | the overall force ratio to DFT | 93.10 × (0.98²/0.86 − 1) | 10.87 |
| Grüneisen parameter, αBV/Cv | supercell, mesh and strain | 1.20 − 1.17 | 0.03 |
| Grüneisen parameter, αBV/Cv | the overall force ratio to DFT | 1.17 × (0.98/0.86 − 1) | 0.16 |
| Cp (J/(K mol of atoms)) | supercell, mesh and strain | 25.11 − 25.07 | 0.04 |
| Cp (J/(K mol of atoms)) | the expansion's bar | 2 × 11.02/93.10 × 0.85, which is Cp − Cv | 0.20 |
| Vibrational entropy (J/(K mol of atoms)) | supercell, mesh and strain | 50.92 − 50.88 | 0.04 |
| Vibrational entropy (J/(K mol of atoms)) | the overall force ratio to DFT | 1.5R × ln 0.98 | −0.25 |
| Static bulk modulus (GPa) | supercell, mesh and strain | 14.01 − 14.00 | 0.01 |
| Static bulk modulus (GPa) | the overall force ratio to DFT | 14.00 × (1/0.98 − 1) | 0.29 |

A value's bar is the root of the sum of the squares of its changes, and at least one in the last place that is printed.

### The polymorph's values

| At 300 K | Value | Error bar | The bar covers |
| --- | --- | --- | --- |
| Volume expansion, first order (10⁻⁶/K) | 93.1 | ±11.0 | supercell, mesh and strain; the overall force ratio to DFT |
| Grüneisen parameter, αBV/Cv | 1.17 | ±0.16 | supercell, mesh and strain; the overall force ratio to DFT |
| Cp (J/(K mol of atoms)) | 25.07 | ±0.20 | supercell, mesh and strain; the expansion's bar |
| Vibrational entropy (J/(K mol of atoms)) | 50.88 | ±0.25 | supercell, mesh and strain; the overall force ratio to DFT |
| Static bulk modulus (GPa) | 14.0 | ±0.3 | supercell, mesh and strain; the overall force ratio to DFT |
| Cp (J/(g K)) | 0.164 | ±0.001 | supercell, mesh and strain; the expansion's bar |
| Debye temperature of the hot limit, from the mean square frequency (K) | 234 | not calculated | nothing |

The linear expansion of S6 at 300 K, to first order and in 10⁻⁶/K, is:

| Run | Along a | Along b | Along c | Least principal value | Middle | Greatest |
| --- | --- | --- | --- | --- | --- | --- |
| Main | 26.3 | 12.8 | 47.6 | 4.8 | 38.0 | 50.3 |
| Repeated with other settings | 26.3 | 13.0 | 48.7 | 3.9 | 38.6 | 52.4 |

As a test, six supercells were drawn from the harmonic phonons' own distribution of displacements, with zero-point motion. This is the rms force that the harmonic constants miss in them, as a share of the whole, at the first of 100, 300 and 600 K where it passes 40%. A large share need not shift an element's mean frequency much.

| T (K) | All atoms of S6 | V | Rb | Po |
| --- | --- | --- | --- | --- |
| 600 | 34% | 30% | 46% | 34% |

No bar covers anharmonicity beyond the quasi-harmonic level or the functional's error. The test against DFT enters only as overall ratios of the forces in a fixed cell, and strains nothing, so the potential's error can be far over these bars, most of all in the bulk modulus. For S6 the route over volume gave too little to compare with, so the expansion's bar lacks the two theories' difference, which may be its largest part. As relaxed in the potential, S6 has only the symmetry P1 within the tolerance used, so tensors' entries that DFT's P-1 forbids, and small differences between its equal sites, shouldn't be trusted. This potential isn't exactly invariant under rotation, so that need not be a real distortion. For Rb in S6 46% of the rms force isn't harmonic at 600 K, so that element's motion is rough from there. No separate long-range electric term is added to the phonons, so the splitting of longitudinal from transverse optical modes is missing at Γ and rough near it. Values above room temperature assume that the phase survives.

## Thermal conductivity of the lattice of polymorph S6

The potential here is PET-MAD (pet-mad-s v1.6.0), an open one that learned r²SCAN and covers these elements. It has no spin–orbit coupling, and no bar covers that. Po is given a mass of 208.98, and the heat and damage of radioactive decay are left out.

Phonons carry heat in two ways. Each mode travels as a particle until it is scattered, which gives κ = Σ c·v·v·τ/V from its heat capacity c, group velocity v and lifetime τ. Where branches lie closer together than their widths, heat also passes between them like a wave. That second part, the coherence, comes from the terms of the Green–Kubo formula that join two different branches at one wave vector, each weighted by a Lorentzian of their difference in frequency with the sum of their widths. It is negligible in simple crystals, but its share grows with temperature, and it can dominate in large or soft cells. Both need the modes' widths, and so the cubic part of the energy.

### Polymorph S6

The structure (10 atoms in the primitive cell) is at rest in the potential, and its harmonic constants come from a supercell of 150 atoms.

#### How anharmonic it is

Six supercells were drawn at each temperature from the harmonic phonons' own distribution of displacements, with zero-point motion and without modes under 0.3 THz. The measure is the rms of the force that the harmonic constants miss, over the rms of the whole force. Perturbation theory is taken here to be rough where that passes 0.4.

| T (K) | All atoms | V | Rb | Po |
| --- | --- | --- | --- | --- |
| 100 | 0.149 | 0.140 | 0.174 | 0.155 |
| 300 | 0.242 | 0.228 | 0.280 | 0.246 |
| 600 | 0.341 | 0.303 | 0.457 | 0.345 |

#### Third-order force constants

Each atom of the primitive cell was moved by ±0.03 Å along each axis, together with each atom within 7.10 Å of it, in a supercell of 80 atoms. That took 14,760 supercells. From the force F on a third atom, Φ = −[F(+,+) − F(+,−) − F(−,+) + F(−,−)]/(4h²), where h is the step. The constants were kept for the 9,478 ordered sets of three atoms, the first in the primitive cell, that all lie within that range of one another. They should not depend on the order of the three, and averaging over the orders changed them by 0.22%. They should also sum to zero over any one atom, since moving the whole crystal costs nothing. The cut-off breaks that rule slightly, and restoring it changed them by 1.09%.

#### Widths

A mode decays into two others, or merges with one, at a rate given by the golden rule, and its width is that rate over 2π. The sum runs over a mesh of 990 wave vectors, of which 496 are distinct, with tetrahedra for the conservation of energy. Natural isotopes add a width that doesn't depend on temperature. Widths here are full widths in THz, and a lifetime is τ = 1/(2π × width). These are the optical modes at Γ. The rule fails for a mode that is wider than its frequency, and overstates the isotopes' width in a flat branch. No separate long-range electric term is added to the phonons, so the splitting of longitudinal from transverse optical modes is missing at Γ and rough near it.

| Mode | THz | Width at 100 K | 300 K | 600 K | From isotopes | Lifetime at 300 K (ps) |
| --- | --- | --- | --- | --- | --- | --- |
| 4 | 0.70 | 0.0112 | 0.0346 | 0.0694 | 0.0000 | 4.60 |
| 5 | 0.98 | 0.0130 | 0.0404 | 0.0810 | 0.0000 | 3.94 |
| 6 | 1.13 | 0.0117 | 0.0359 | 0.0721 | 0.0000 | 4.43 |
| 7 | 1.31 | 0.0117 | 0.0365 | 0.0733 | 0.0000 | 4.36 |
| 8 | 1.50 | 0.0238 | 0.0722 | 0.1445 | 0.0000 | 2.20 |
| 9 | 1.55 | 0.0183 | 0.0554 | 0.1108 | 0.0000 | 2.88 |
| 10 | 1.63 | 0.0118 | 0.0362 | 0.0725 | 0.0000 | 4.40 |
| 11 | 1.81 | 0.0177 | 0.0531 | 0.1063 | 0.0008 | 2.95 |
| 12 | 1.85 | 0.0193 | 0.0586 | 0.1175 | 0.0001 | 2.71 |
| 13 | 1.89 | 0.0177 | 0.0533 | 0.1067 | 0.0003 | 2.97 |
| 14 | 1.98 | 0.0114 | 0.0344 | 0.0688 | 0.0002 | 4.61 |
| 15 | 2.05 | 0.0179 | 0.0558 | 0.1123 | 0.0005 | 2.83 |
| 16 | 2.13 | 0.0245 | 0.0724 | 0.1446 | 0.0006 | 2.18 |
| 17 | 2.18 | 0.0283 | 0.0836 | 0.1670 | 0.0011 | 1.88 |
| 18 | 2.23 | 0.0167 | 0.0496 | 0.0991 | 0.0000 | 3.21 |
| 19 | 2.39 | 0.0253 | 0.0744 | 0.1486 | 0.0013 | 2.10 |
| 20 | 2.47 | 0.0179 | 0.0536 | 0.1073 | 0.0003 | 2.95 |
| 21 | 2.48 | 0.0273 | 0.0805 | 0.1608 | 0.0013 | 1.94 |
| 22 | 2.92 | 0.0191 | 0.0579 | 0.1161 | 0.0000 | 2.75 |
| 23 | 3.49 | 0.0208 | 0.0600 | 0.1196 | 0.0000 | 2.65 |
| 24 | 3.57 | 0.0194 | 0.0586 | 0.1174 | 0.0000 | 2.71 |
| 25 | 6.22 | 0.0234 | 0.0873 | 0.1788 | 0.0000 | 1.82 |
| 26 | 6.48 | 0.0175 | 0.0532 | 0.1068 | 0.0000 | 2.99 |
| 27 | 7.45 | 0.0157 | 0.0459 | 0.0917 | 0.0000 | 3.47 |
| 28 | 7.75 | 0.0069 | 0.0196 | 0.0390 | 0.0005 | 7.93 |
| 29 | 8.10 | 0.0237 | 0.0633 | 0.1249 | 0.0000 | 2.51 |
| 30 | 8.35 | 0.0631 | 0.1617 | 0.3177 | 0.0000 | 0.984 |

Over the whole mesh at 300 K, with the branches numbered by frequency and the means weighted by heat capacity:

| Branch | Mean THz | Heat capacity (kJ/(m³ K)) | Mean speed (km/s) | Mean width (THz) | Particle conductivity (mW/(m K)) |
| --- | --- | --- | --- | --- | --- |
| 1 | 0.60 | 37.9 | 0.704 | 0.0193 | 102.6 |
| 2 | 0.71 | 38.0 | 0.759 | 0.0263 | 120.2 |
| 3 | 0.84 | 38.0 | 0.607 | 0.0335 | 80.2 |
| 4 | 0.93 | 38.0 | 0.449 | 0.0356 | 20.6 |
| 5 | 1.07 | 38.0 | 0.403 | 0.0354 | 18.8 |
| 6 | 1.20 | 38.0 | 0.444 | 0.0348 | 16.0 |
| 7 | 1.30 | 37.9 | 0.448 | 0.0347 | 15.2 |
| 8 | 1.43 | 37.9 | 0.323 | 0.0405 | 7.7 |
| 9 | 1.53 | 37.9 | 0.245 | 0.0414 | 4.1 |
| 10 | 1.60 | 37.9 | 0.258 | 0.0434 | 3.8 |
| 11 | 1.72 | 37.8 | 0.323 | 0.0524 | 5.2 |
| 12 | 1.80 | 37.8 | 0.314 | 0.0527 | 4.6 |
| 13 | 1.88 | 37.8 | 0.287 | 0.0497 | 4.2 |
| 14 | 1.96 | 37.8 | 0.288 | 0.0479 | 4.3 |
| 15 | 2.04 | 37.8 | 0.302 | 0.0515 | 4.6 |
| 16 | 2.10 | 37.7 | 0.304 | 0.0479 | 4.8 |
| 17 | 2.19 | 37.7 | 0.248 | 0.0474 | 3.4 |
| 18 | 2.26 | 37.7 | 0.268 | 0.0487 | 3.5 |
| 19 | 2.34 | 37.6 | 0.234 | 0.0585 | 2.4 |
| 20 | 2.41 | 37.6 | 0.236 | 0.0604 | 2.5 |
| 21 | 2.47 | 37.6 | 0.198 | 0.0666 | 1.6 |
| 22 | 2.89 | 37.4 | 0.084 | 0.0597 | 0.3 |
| 23 | 3.43 | 37.1 | 0.207 | 0.0488 | 2.3 |
| 24 | 3.50 | 37.1 | 0.240 | 0.0540 | 2.6 |
| 25 | 6.34 | 35.0 | 0.314 | 0.0871 | 2.5 |
| 26 | 6.60 | 34.7 | 0.347 | 0.0451 | 5.9 |
| 27 | 7.50 | 33.8 | 0.134 | 0.0527 | 0.8 |
| 28 | 7.77 | 33.5 | 0.177 | 0.0283 | 2.4 |
| 29 | 8.00 | 33.3 | 0.234 | 0.0550 | 2.3 |
| 30 | 8.21 | 33.1 | 0.379 | 0.1135 | 3.2 |

The heat capacity comes to 1.11 MJ/(m³ K), and the last column to 0.453 W/(m K). The mean mode moves at 0.33 km/s and has a width of 0.049 THz, against a mean spacing between branches of 8.34/30 = 0.28 THz. Weighted by the particle conductivity, the median speed is 1.09 km/s, the median lifetime 8.8 ps and the median mean free path 11 nm.

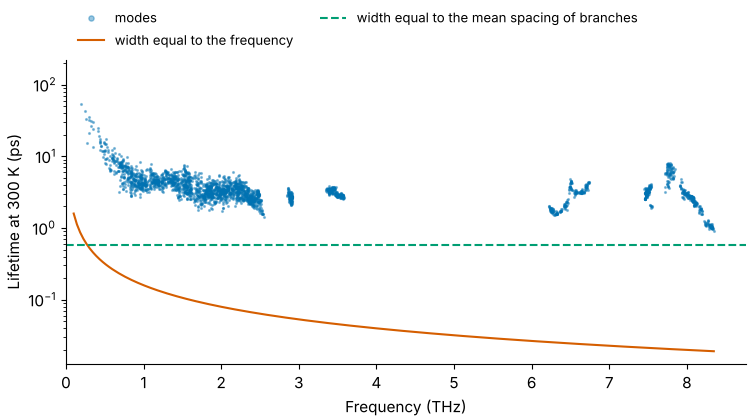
The lifetimes at 300 K of 2,500 modes of S6, picked at random from the mesh's distinct wave vectors. Modes below the dashed line overlap their neighbours, as do some above it where branches crowd. Below the solid line a mode would hardly oscillate, and none of those drawn lies there.

#### The conductivity

Conductivities are in W/(m K). x, y and z are the Cartesian axes in which the conventional cell's unit vectors are a = (1.000, −0.002, 0.010), b = (0.202, 0.979, −0.015), c = (0.042, 0.050, 0.998).

| T (K) | xx | yy | zz | yz | xz | xy | Mean as particles | Mean between branches | Mean in total | Width ÷ frequency, capped at 100%, mean by heat capacity |
| --- | --- | --- | --- | --- | --- | --- | --- | --- | --- | --- |
| 50 | 2.318 | 4.501 | 1.692 | −0.070 | −0.001 | 0.728 | 2.821 | 0.016 | 2.837 | 0.4% |
| 100 | 1.108 | 2.230 | 0.813 | −0.035 | 0.006 | 0.354 | 1.353 | 0.031 | 1.384 | 0.8% |
| 150 | 0.747 | 1.529 | 0.550 | −0.024 | 0.005 | 0.241 | 0.902 | 0.040 | 0.942 | 1.2% |
| 200 | 0.571 | 1.180 | 0.423 | −0.019 | 0.005 | 0.185 | 0.678 | 0.047 | 0.724 | 1.6% |
| 300 | 0.398 | 0.831 | 0.298 | −0.014 | 0.004 | 0.128 | 0.453 | 0.056 | 0.509 | 2.4% |
| 400 | 0.314 | 0.658 | 0.237 | −0.011 | 0.003 | 0.099 | 0.340 | 0.063 | 0.403 | 3.1% |
| 500 | 0.264 | 0.554 | 0.201 | −0.010 | 0.003 | 0.082 | 0.272 | 0.068 | 0.340 | 3.9% |
| 600 | 0.231 | 0.486 | 0.178 | −0.009 | 0.002 | 0.070 | 0.227 | 0.072 | 0.298 | 4.7% |
| 750 | 0.200 | 0.418 | 0.156 | −0.008 | 0.002 | 0.059 | 0.181 | 0.076 | 0.258 | 5.8% |
| 900 | 0.179 | 0.372 | 0.141 | −0.007 | 0.002 | 0.051 | 0.151 | 0.080 | 0.231 | 7.0% |

At 300 K the principal values are 0.297, 0.364 and 0.866, and the terms between branches give 11% of the mean. From 300 to 600 K the mean goes as T to the power −0.77, where particles with a classical heat capacity would give −1. The value at 50 K hangs on few modes, and is the least sure.

With the heat capacity C, the mean conductivity gives the diffusivity κ/C, which sets how fast a change of temperature spreads, and the effusivity √(κC), which sets how much heat a surface takes up.

| T (K) | κ (W/(m K)) | C (MJ/(m³ K)) | Diffusivity (mm²/s) | Effusivity (W √s/(m² K)) |
| --- | --- | --- | --- | --- |
| 100 | 1.38 | 0.937 | 1.48 | 1140 |
| 300 | 0.509 | 1.11 | 0.459 | 750 |
| 600 | 0.298 | 1.13 | 0.263 | 580 |

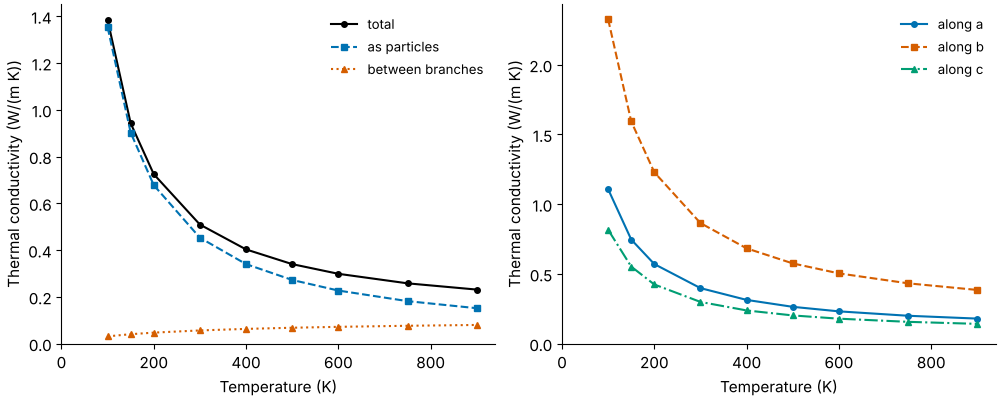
The lattice's thermal conductivity of S6, from the first run (on a mesh, with Lorentzian lines), as the mean over directions with its two parts (left), and in total along the conventional cell's axes (right).

#### Which phonons carry it

| Frequency (THz) | Particle conductivity at 300 K (mW/(m K)) |
| --- | --- |
| 0.00 to 0.42 | 113.6 |
| 0.42 to 0.83 | 182.0 |
| 0.83 to 1.25 | 63.2 |
| 1.25 to 1.67 | 30.9 |
| 1.67 to 2.09 | 23.7 |
| 2.09 to 2.50 | 16.8 |
| 2.50 to 2.92 | 0.4 |
| 2.92 to 3.34 | 0.0 |
| 3.34 to 3.76 | 5.0 |
| 3.76 to 4.17 | 0.0 |
| 4.17 to 4.59 | 0.0 |
| 4.59 to 5.01 | 0.0 |
| 5.01 to 5.43 | 0.0 |
| 5.43 to 5.84 | 0.0 |
| 5.84 to 6.26 | 0.2 |
| 6.26 to 6.68 | 7.3 |
| 6.68 to 7.10 | 0.9 |
| 7.10 to 7.51 | 0.5 |
| 7.51 to 7.93 | 2.9 |
| 7.93 to 8.35 | 5.4 |

| Mean free path up to (nm) | Share of the particle conductivity |
| --- | --- |
| 0.48 | 0.6% |
| 0.96 | 5.3% |
| 1.9 | 17.7% |
| 3.9 | 27.6% |
| 7.7 | 40.9% |
| 15 | 61.9% |
| 31 | 77.7% |
| 62 | 91.5% |

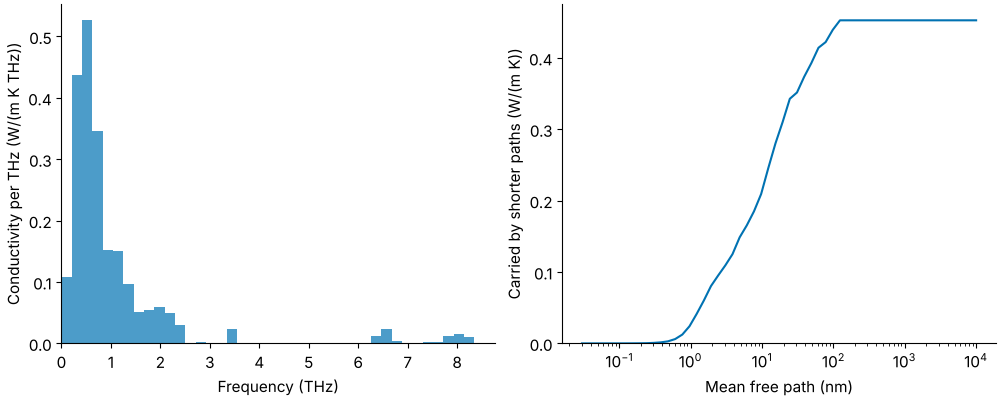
Which phonons of S6 carry the particle part of the conductivity at 300 K, by frequency (left) and accumulated over mean free path (right). Half of it comes from under 0.6 THz, and half from paths shorter than 11 nm.

Walls a distance L apart add a rate of about v/L to each mode. This is the mean conductivity with them, taking the terms between branches as unchanged, beside that of an isotopically pure crystal.

| T (K) | Large crystal | L = 10 nm | L = 30 nm | L = 100 nm | L = 1,000 nm | No isotopes |
| --- | --- | --- | --- | --- | --- | --- |
| 100 | 1.38 | 0.436 | 0.689 | 0.976 | 1.31 | 1.39 |
| 300 | 0.509 | 0.287 | 0.373 | 0.445 | 0.500 | 0.509 |
| 600 | 0.298 | 0.215 | 0.253 | 0.280 | 0.296 | 0.299 |

#### Convergence

At 300 K, as means over directions in W/(m K):

| Run | Wave vectors | Range of the constants (Å) | As particles | Between branches | Total |
| --- | --- | --- | --- | --- | --- |
| Main | 990 | 7.10 | 0.453 | 0.056 | 0.509 |
| Coarser mesh | 392 | 7.10 | 0.437 | 0.055 | 0.492 |
| Coarser mesh and shorter range | 392 | 5.83 | 0.509 | 0.052 | 0.561 |

The bar below also uses the test against r²SCAN+rVV10 that was made for the thermal expansion, in which the potential's harmonic forces were 0.98 times DFT's, and its anharmonic ones 0.86 times.

The runs' differences give an error bar on the mean at 300 K. Where the finer mesh gives more, what a mesh misses is taken to go as its spacing. The particle part goes as the harmonic constants to the power 3.5, over the square of the cubic ones, and the coherence roughly as the root of the harmonic ones. Scaling each set to match DFT's forces gives the last two rows.

| Source | Arithmetic | Change (W/(m K)) |
| --- | --- | --- |
| Mesh, carried on to an endless one | (0.509 − 0.492)/(∛(990/392) − 1) | 0.047 |
| Range of the constants | 0.561 − 0.492 | 0.069 |
| The potential against DFT, in the particle part | 0.453 × (0.86²/0.98^3.5 − 1) | −0.093 |
| The potential against DFT, in the coherence | 0.056 × (1/√0.98 − 1) | 0.001 |

The root of the sum of their squares is 0.125 W/(m K).

A finite mesh misses the longest sound waves, and relaxation times treat collisions that keep the crystal momentum as if they resisted the flow. Both tend to make the value too low, and leaving out four-phonon scattering and defects makes it too high.

### The polymorph's values

At 300 K the mean is 0.51 ± 0.12 W/(m K). That bar is the mean's alone, and covers the mesh and the range of the third-order constants, and the potential's difference from DFT. It doesn't cover the harmonic supercell's size, four-phonon scattering, the shift of frequencies with temperature or defects, which may matter more.

At 300 K S6 conducts 0.398, 0.864 and 0.299 W/(m K) along its conventional axes a, b and c. Half of its particle part comes from mean free paths under 11 nm, and grains of 30 nm would bring the mean down to 0.373 W/(m K).

As relaxed in the potential, S6 has only the symmetry P1 within the tolerance used, so tensors' entries that DFT's P-1 forbids, and small differences between its equal sites, shouldn't be trusted. This potential isn't exactly invariant under rotation, so that need not be a real distortion. For Rb in S6 46% of the rms force isn't harmonic at 600 K, so that element's motion is rough from there. No separate long-range electric term is added to the phonons, so the splitting of longitudinal from transverse optical modes is missing at Γ and rough near it. The values are for a perfect crystal, and assume that the phase survives at each temperature.



## Powder patterns and thermal motion of polymorph S6

DFT here is VASP in r²SCAN+rVV10.

The potential here is PET-MAD (pet-mad-s v1.6.0), an open one that learned r²SCAN and covers these elements. It has no spin–orbit coupling, and no bar covers that. Po is given a mass of 208.98, and the heat and damage of radioactive decay are left out.

A powder pattern is how a laboratory would recognise the phase. The lines' places follow from the cell by Bragg's law, λ = 2d sin θ, and their strengths from the structure factor F = Σ f·exp(−2π² g·U·g)·exp(2πi g·r), summed over the atoms. Here g is the reciprocal vector of length 1/d, r an atom's place, U its tensor of mean square displacements, and f its scattering strength. For X-rays f starts at the atomic number and falls with sin θ/λ, and for neutrons it's a fixed length, which doesn't grow with the atomic number. Both come from standard tables for neutral, natural atoms. The wavelength is set to λ = 1.5406 Å (copper Kα₁) throughout.

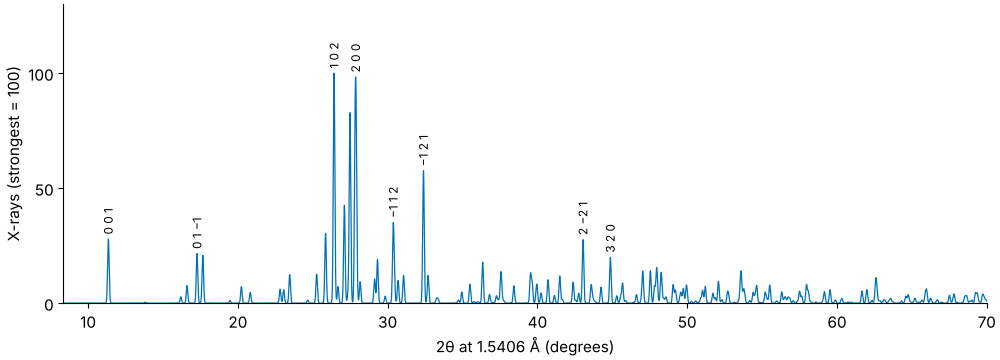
The calculated powder pattern of S6, for X-rays. Lines are given a full width of 0.12°, and some strong peaks are labelled, in the conventional cell of S6, by the reflection that adds the most at their top.

### Polymorph S6

DFT's static cell, in P-1, has a = 6.486, b = 7.345 and c = 7.700 Å, with α = 85.8°, β = 87.7° and γ = 78.1°. The thermal strain comes from PET-MAD's phonons in twelve strained cells. To first order it is the elastic compliance times Σ E·γ/V, where E is a mode's energy with its zero-point part, γ its Grüneisen tensor and V the volume. At 300 K that gives 0.82%, 0.40% and 1.45% along a, b and c. The cell then has a = 6.539, b = 7.375 and c = 7.812 Å, with α = 85.9°, β = 87.6° and γ = 78.6°, which is 2.9% larger in volume. The fractional coordinates are left as DFT's.

#### Thermal motion

An atom of mass m has U = Σ E·e·e*/(m·ω²), averaged over the mesh's wave vectors and summed over the branches, where E is a mode's energy with its zero-point part and e the atom's part of its eigenvector. These come from PET-MAD's harmonic phonons, on a mesh of 14×12×10. A finite mesh misses a little of the longest waves' motion. At 300 K the distinct sites have the following, in Å², with B = 8π²U for the mean.

| Element and Wyckoff letter | x | y | z | Least U | Middle | Greatest | Mean U | B |
| --- | --- | --- | --- | --- | --- | --- | --- | --- |
| V i | 0.5535 | 0.8079 | 0.0806 | 0.0132 | 0.0162 | 0.0194 | 0.0163 | 1.29 |
| Rb i | 0.3021 | 0.7470 | 0.6047 | 0.0248 | 0.0299 | 0.0327 | 0.0291 | 2.30 |
| Po i | 0.2458 | 0.0698 | 0.1925 | 0.0156 | 0.0167 | 0.0352 | 0.0225 | 1.78 |
| Po i | 0.1733 | 0.2697 | 0.6714 | 0.0167 | 0.0235 | 0.0295 | 0.0232 | 1.84 |
| Po i | 0.2803 | 0.5741 | 0.0904 | 0.0137 | 0.0153 | 0.0293 | 0.0194 | 1.53 |

| T (K) | Mean U of V | Mean U of Rb | Mean U of Po |
| --- | --- | --- | --- |
| 0 | 0.0021 | 0.0033 | 0.0017 |
| 100 | 0.0060 | 0.0101 | 0.0074 |
| 200 | 0.0111 | 0.0195 | 0.0145 |
| 300 | 0.0163 | 0.0291 | 0.0217 |
| 400 | 0.0216 | 0.0387 | 0.0289 |
| 600 | 0.0322 | 0.0580 | 0.0433 |
| 900 | 0.0482 | 0.0869 | 0.0650 |

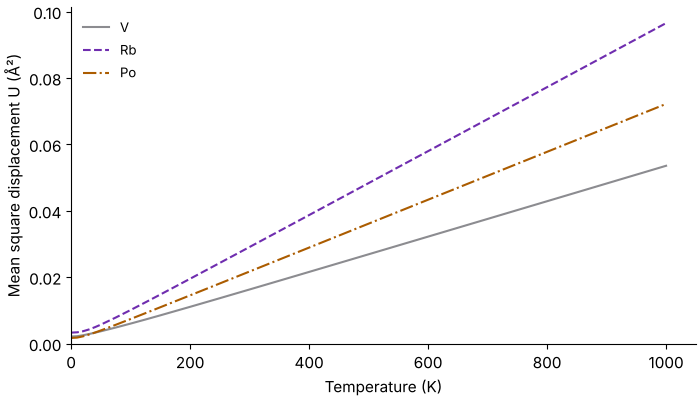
The harmonic mean square displacement along one direction in S6, averaged over directions and over each element's atoms. What remains at 0 K is zero-point motion.

#### The strongest X-ray line, worked through

For 1 0 2, d = 3.3706 Å, so 2θ = 26.42° and sin θ/λ = 0.1483 per Å. Each element's sum is over its atoms in the calculated cell of 10, and holds their phases and thermal factors.

| Element | f (electrons) | Sum, real part | Imaginary part |
| --- | --- | --- | --- |
| V | 18.71 | −0.428 | 0.000 |
| Rb | 31.74 | −1.897 | 0.000 |
| Po | 75.25 | −5.057 | 0.000 |

Adding f times each sum gives |F| = 448.8 electrons. The line's strength is |F|² times the number of equivalent reflections, 2, times the Lorentz and polarisation factor (1 + cos²2θ)/(sin²θ·cos θ) = 35.4.

#### Lines

From 2θ = 3.1° to 70°, 162 distinct reflections reach 1% of the strongest for X-rays. These are the 150 strongest. Reflections that overlap are listed apart.

| h k l | d (Å) | 2θ (°) | Equivalents | X-ray F (electrons) | X-ray strength (strongest = 100) |
| --- | --- | --- | --- | --- | --- |
| 0 0 1 | 7.7886 | 11.35 | 2 | 99.4 | 27.9 |
| 0 1 1 | 5.4717 | 16.19 | 2 | 45.1 | 2.8 |
| 1 1 0 | 5.3349 | 16.60 | 2 | 76.4 | 7.6 |
| 0 1 −1 | 5.1305 | 17.27 | 2 | 134.0 | 21.6 |
| 1 0 1 | 5.0186 | 17.66 | 2 | 134.3 | 20.7 |
| 1 −1 0 | 4.3853 | 20.23 | 2 | 90.9 | 7.2 |
| 1 1 −1 | 4.2619 | 20.83 | 2 | 75.7 | 4.7 |
| 0 0 2 | 3.8943 | 22.82 | 2 | 95.1 | 6.1 |
| −1 1 1 | 3.8540 | 23.06 | 2 | 93.7 | 5.8 |
| 1 −1 1 | 3.7893 | 23.46 | 2 | 139.5 | 12.4 |
| 0 2 0 | 3.6074 | 24.66 | 2 | 48.4 | 1.3 |
| 0 1 2 | 3.5233 | 25.26 | 2 | 151.9 | 12.6 |
| 1 2 0 | 3.4434 | 25.85 | 2 | 241.6 | 30.3 |
| 1 0 2 | 3.3706 | 26.42 | 2 | 448.8 | 100.0 |
| 0 1 −2 | 3.3381 | 26.68 | 2 | 121.6 | 7.2 |
| 1 0 −2 | 3.2867 | 27.11 | 2 | 300.7 | 42.5 |
| 1 1 2 | 3.2580 | 27.35 | 2 | 90.6 | 3.8 |
| 1 2 1 | 3.2428 | 27.48 | 2 | 425.6 | 82.7 |
| 2 0 0 | 3.2038 | 27.82 | 2 | 377.8 | 63.5 |
| 0 2 −1 | 3.1957 | 27.90 | 2 | 376.6 | 62.8 |
| 2 1 0 | 3.1659 | 28.16 | 2 | 146.4 | 9.3 |
| 1 2 −1 | 3.0635 | 29.13 | 2 | 161.2 | 10.5 |
| 1 1 −2 | 3.0437 | 29.32 | 2 | 217.9 | 18.9 |
| 2 1 1 | 2.9923 | 29.84 | 2 | 83.1 | 2.6 |
| −1 1 2 | 2.9409 | 30.37 | 2 | 293.9 | 31.9 |
| 2 0 −1 | 2.9338 | 30.44 | 2 | 153.1 | 8.6 |
| 1 −2 0 | 2.9103 | 30.70 | 2 | 165.8 | 9.9 |
| 2 1 −1 | 2.8768 | 31.06 | 2 | 185.2 | 12.1 |
| −1 2 1 | 2.7619 | 32.39 | 2 | 423.2 | 57.5 |
| 2 −1 0 | 2.7369 | 32.69 | 2 | 162.2 | 8.3 |
| 0 2 2 | 2.7359 | 32.71 | 2 | 110.0 | 3.8 |
| 1 −2 1 | 2.6919 | 33.26 | 2 | 78.6 | 1.9 |
| 1 2 2 | 2.6840 | 33.36 | 2 | 78.5 | 1.9 |
| 0 2 −2 | 2.5652 | 34.95 | 2 | 133.4 | 4.8 |
| 2 1 2 | 2.5272 | 35.49 | 2 | 176.8 | 8.2 |
| 2 2 −1 | 2.4701 | 36.34 | 2 | 267.5 | 17.9 |
| 2 0 −2 | 2.4404 | 36.80 | 2 | 125.0 | 3.8 |
| 1 3 0 | 2.4115 | 37.26 | 2 | 115.9 | 3.2 |
| 1 1 3 | 2.4029 | 37.40 | 2 | 71.4 | 1.2 |
| 0 1 −3 | 2.3942 | 37.54 | 2 | 155.4 | 5.6 |
| 2 1 −2 | 2.3915 | 37.58 | 2 | 200.3 | 9.3 |
| 0 3 1 | 2.3408 | 38.42 | 2 | 185.1 | 7.6 |
| 2 2 2 | 2.2777 | 39.53 | 2 | 244.0 | 12.4 |
| 1 1 −3 | 2.2716 | 39.64 | 2 | 203.6 | 8.6 |
| 1 3 −1 | 2.2561 | 39.93 | 2 | 125.3 | 3.2 |
| −1 1 3 | 2.2537 | 39.97 | 2 | 158.3 | 5.1 |
| −2 1 2 | 2.2394 | 40.24 | 2 | 148.3 | 4.4 |
| 1 −1 3 | 2.2149 | 40.70 | 2 | 228.8 | 10.2 |
| 2 −2 0 | 2.1927 | 41.13 | 2 | 132.2 | 3.3 |
| 0 2 3 | 2.1748 | 41.49 | 2 | 252.1 | 11.8 |
| 3 1 0 | 2.1661 | 41.66 | 2 | 93.6 | 1.6 |
| 2 2 −2 | 2.1310 | 42.38 | 2 | 226.1 | 9.1 |
| 3 1 1 | 2.1134 | 42.75 | 2 | 157.7 | 4.3 |
| 2 −2 1 | 2.0998 | 43.04 | 2 | 401.2 | 27.6 |
| 3 0 1 | 2.0749 | 43.59 | 2 | 215.6 | 7.8 |
| −1 3 1 | 2.0704 | 43.68 | 2 | 114.9 | 2.2 |
| 0 2 −3 | 2.0456 | 44.24 | 2 | 185.7 | 5.6 |
| 3 0 −1 | 2.0451 | 44.25 | 2 | 89.1 | 1.3 |
| 2 3 −1 | 2.0187 | 44.86 | 2 | 221.1 | 7.6 |
| 3 2 0 | 2.0184 | 44.87 | 2 | 279.7 | 12.2 |
| 1 2 −3 | 2.0005 | 45.30 | 2 | 144.4 | 3.2 |
| 0 3 −2 | 1.9896 | 45.56 | 2 | 130.1 | 2.6 |
| 3 2 1 | 1.9844 | 45.68 | 2 | 227.5 | 7.8 |
| 0 0 4 | 1.9472 | 46.61 | 2 | 158.0 | 3.6 |
| 2 3 2 | 1.9340 | 46.94 | 2 | 107.9 | 1.6 |
| 2 2 3 | 1.9306 | 47.03 | 2 | 309.1 | 13.4 |
| 0 1 4 | 1.9112 | 47.54 | 2 | 320.3 | 14.1 |
| 1 −2 3 | 1.9008 | 47.81 | 2 | 229.9 | 7.2 |
| 3 0 2 | 1.8955 | 47.96 | 2 | 319.0 | 13.7 |
| 3 −1 1 | 1.8929 | 48.02 | 2 | 133.1 | 2.4 |
| −3 1 1 | 1.8854 | 48.23 | 2 | 204.0 | 5.5 |
| −2 1 3 | 1.8838 | 48.27 | 2 | 213.5 | 6.0 |
| 2 −1 3 | 1.8834 | 48.28 | 2 | 156.6 | 3.2 |
| 1 0 4 | 1.8779 | 48.43 | 2 | 123.4 | 2.0 |
| 1 1 4 | 1.8727 | 48.58 | 2 | 144.3 | 2.7 |
| 3 1 −2 | 1.8554 | 49.06 | 2 | 250.2 | 8.0 |
| 3 0 −2 | 1.8507 | 49.19 | 2 | 127.4 | 2.1 |
| 0 1 −4 | 1.8501 | 49.21 | 2 | 153.4 | 3.0 |
| 3 2 2 | 1.8399 | 49.50 | 2 | 106.9 | 1.4 |
| 1 3 3 | 1.8373 | 49.58 | 2 | 184.5 | 4.2 |
| 1 4 0 | 1.8318 | 49.73 | 2 | 227.6 | 6.4 |
| 1 −3 2 | 1.8258 | 49.91 | 2 | 152.3 | 2.8 |
| 0 3 3 | 1.8239 | 49.96 | 2 | 221.8 | 6.0 |
| −1 1 4 | 1.7928 | 50.89 | 2 | 130.5 | 2.0 |
| 1 1 −4 | 1.7885 | 51.02 | 2 | 218.2 | 5.6 |
| 0 4 1 | 1.7826 | 51.20 | 2 | 250.0 | 7.2 |
| 1 −1 4 | 1.7667 | 51.70 | 2 | 170.0 | 3.3 |
| 2 −3 0 | 1.7652 | 51.75 | 2 | 109.8 | 1.4 |
| 3 3 1 | 1.7612 | 51.87 | 2 | 129.7 | 1.9 |
| 1 4 −1 | 1.7546 | 52.08 | 2 | 291.5 | 9.5 |
| −3 1 2 | 1.7358 | 52.69 | 2 | 197.0 | 4.2 |
| −2 3 1 | 1.7335 | 52.77 | 2 | 150.9 | 2.5 |
| 0 3 −3 | 1.7102 | 53.54 | 2 | 176.0 | 3.2 |
| 2 4 1 | 1.7090 | 53.58 | 2 | 297.4 | 9.2 |
| 3 3 −1 | 1.7075 | 53.63 | 2 | 183.3 | 3.5 |
| 3 1 3 | 1.7041 | 53.75 | 2 | 127.7 | 1.7 |
| 1 3 −3 | 1.7040 | 53.75 | 2 | 163.2 | 2.8 |
| 2 1 4 | 1.7019 | 53.82 | 2 | 184.6 | 3.5 |
| 2 0 4 | 1.6853 | 54.40 | 2 | 212.1 | 4.5 |
| −1 3 3 | 1.6815 | 54.53 | 2 | 176.6 | 3.1 |
| 0 4 2 | 1.6785 | 54.64 | 2 | 271.1 | 7.3 |
| 3 3 2 | 1.6631 | 55.19 | 2 | 131.4 | 1.7 |
| −3 2 1 | 1.6622 | 55.22 | 2 | 183.3 | 3.3 |
| 2 −2 3 | 1.6591 | 55.33 | 2 | 133.3 | 1.7 |
| 1 −4 0 | 1.6542 | 55.51 | 2 | 280.9 | 7.6 |
| 4 1 0 | 1.6326 | 56.31 | 2 | 229.4 | 4.9 |
| 3 0 −3 | 1.6269 | 56.52 | 2 | 130.0 | 1.6 |
| 3 1 −3 | 1.6252 | 56.59 | 2 | 122.8 | 1.4 |
| 2 4 2 | 1.6214 | 56.73 | 2 | 166.1 | 2.5 |
| 2 1 −4 | 1.6184 | 56.85 | 2 | 150.3 | 2.1 |
| 4 0 0 | 1.6019 | 57.48 | 2 | 163.1 | 2.4 |
| 1 −4 1 | 1.6013 | 57.51 | 2 | 181.0 | 2.9 |
| 0 4 −2 | 1.5978 | 57.64 | 2 | 184.4 | 3.0 |
| 2 3 −3 | 1.5899 | 57.96 | 2 | 278.5 | 6.8 |
| −2 1 4 | 1.5868 | 58.08 | 2 | 228.1 | 4.5 |
| −3 2 2 | 1.5613 | 59.12 | 2 | 120.3 | 1.2 |
| 4 0 −1 | 1.5603 | 59.16 | 2 | 220.3 | 4.0 |
| 1 4 3 | 1.5515 | 59.53 | 2 | 185.5 | 2.8 |
| −3 1 3 | 1.5515 | 59.54 | 2 | 168.4 | 2.3 |
| 0 1 5 | 1.5433 | 59.88 | 2 | 133.6 | 1.4 |
| 3 4 0 | 1.5332 | 60.32 | 2 | 139.9 | 1.6 |
| 4 −1 0 | 1.5031 | 61.66 | 2 | 158.0 | 1.9 |
| 0 1 −5 | 1.5028 | 61.67 | 2 | 202.8 | 3.1 |
| 4 2 2 | 1.4961 | 61.98 | 2 | 229.8 | 4.0 |
| 1 −4 2 | 1.4949 | 62.03 | 2 | 161.1 | 1.9 |
| 2 4 3 | 1.4885 | 62.33 | 2 | 126.6 | 1.2 |
| 3 4 −1 | 1.4833 | 62.57 | 2 | 233.0 | 4.0 |
| 4 1 −2 | 1.4828 | 62.60 | 2 | 212.2 | 3.3 |
| −2 3 3 | 1.4818 | 62.64 | 2 | 276.5 | 5.6 |
| −3 3 1 | 1.4419 | 64.58 | 2 | 187.5 | 2.4 |
| 0 4 −3 | 1.4385 | 64.76 | 2 | 188.8 | 2.4 |
| 4 3 −1 | 1.4295 | 65.21 | 2 | 145.6 | 1.4 |
| 3 3 −3 | 1.4206 | 65.67 | 2 | 136.4 | 1.2 |
| 3 −2 3 | 1.4163 | 65.90 | 2 | 229.8 | 3.5 |
| 3 1 −4 | 1.4146 | 65.98 | 2 | 278.0 | 5.1 |
| 4 1 3 | 1.4100 | 66.23 | 2 | 137.1 | 1.2 |
| 1 −3 4 | 1.4012 | 66.70 | 2 | 143.6 | 1.3 |
| 1 4 4 | 1.3861 | 67.52 | 2 | 162.0 | 1.6 |
| −2 4 2 | 1.3809 | 67.81 | 2 | 182.7 | 2.1 |
| 4 0 3 | 1.3809 | 67.81 | 2 | 163.7 | 1.7 |
| 4 −2 0 | 1.3684 | 68.51 | 2 | 177.5 | 1.9 |
| 2 1 −5 | 1.3675 | 68.57 | 2 | 156.6 | 1.5 |
| 3 4 3 | 1.3659 | 68.66 | 2 | 221.2 | 3.0 |
| 3 −3 2 | 1.3597 | 69.02 | 2 | 146.3 | 1.3 |
| 1 3 5 | 1.3559 | 69.24 | 2 | 257.3 | 3.9 |
| −2 1 5 | 1.3539 | 69.35 | 2 | 166.6 | 1.6 |
| 2 −1 5 | 1.3537 | 69.37 | 2 | 208.0 | 2.6 |
| 4 −2 1 | 1.3478 | 69.72 | 2 | 195.7 | 2.2 |
| 2 −4 2 | 1.3459 | 69.82 | 2 | 196.5 | 2.3 |
| 1 5 −2 | 1.3439 | 69.94 | 2 | 151.5 | 1.3 |

### Limits

As a test, six supercells were drawn from the harmonic phonons' own distribution of displacements, with zero-point motion. This is the rms force that the harmonic constants miss in them, as a share of the whole, at the first of 100, 300 and 600 K where it passes 40%. A large share need not shift an element's mean frequency much.

| T (K) | All atoms of S6 | V | Rb | Po |
| --- | --- | --- | --- | --- |
| 600 | 34% | 30% | 46% | 34% |

Texture, absorption, anomalous scattering and diffuse scattering are left out. As relaxed in the potential, S6 has only the symmetry P1 within the tolerance used, so tensors' entries that DFT's P-1 forbids, and small differences between its equal sites, shouldn't be trusted. This potential isn't exactly invariant under rotation, so that need not be a real distortion. For Rb in S6 46% of the rms force isn't harmonic at 600 K, so that element's motion is rough from there. No separate long-range electric term is added to the phonons, so the splitting of longitudinal from transverse optical modes is missing at Γ and rough near it. No neutron scattering length is tabulated for Po in pymatgen, so there is no neutron pattern.

## Local structure and the atoms' vibrations of polymorph S6

The potential here is PET-MAD (pet-mad-s v1.6.0), an open one that learned r²SCAN and covers these elements. It has no spin–orbit coupling, and no bar covers that. Po is given a mass of 208.98, and the heat and damage of radioactive decay are left out.

Total scattering and X-ray absorption fine structure see distances between atoms, blurred by vibration. Neighbours tend to move together, so the blur is less than their separate motions would give. For two atoms joined by the unit vector d, the mean square relative displacement is σ² = d·U₁·d + d·U₂·d − 2⟨(d·u₁)(d·u₂)⟩, where U is an atom's own mean square displacement and the last term is summed over all the phonons with their phases.

### Polymorph S6

The phonons are PET-MAD's, from a supercell of 150 atoms and a mesh of 14×12×10 wave vectors. Distances are those of its static structure, with no thermal expansion.

#### Near contacts

Each row is a set of contacts that symmetry makes equal, in the first shell of its two elements. Two elements are listed if their shortest distance is within 1.25 times the larger of their nearest-neighbour distances. A shell ends at the widest gap in their distances that begins within 1.35 times the shortest. σ² is in Å². The last column is the share of the two atoms' separate motion at 300 K that their moving together removes.

| Pair | Length (Å) | In the primitive cell | σ² at 20 K | σ² at 100 K | σ² at 200 K | σ² at 300 K | σ² at 450 K | σ² at 600 K | Correlation |
| --- | --- | --- | --- | --- | --- | --- | --- | --- | --- |
| Rb–V | 4.161 | 1 | 0.0052 | 0.0112 | 0.0207 | 0.0306 | 0.0455 | 0.0605 | 37% |
| Rb–V | 4.163 | 1 | 0.0052 | 0.0112 | 0.0207 | 0.0305 | 0.0455 | 0.0604 | 37% |
| Rb–V | 4.325 | 1 | 0.0055 | 0.0125 | 0.0233 | 0.0345 | 0.0514 | 0.0683 | 31% |
| Rb–V | 4.337 | 1 | 0.0055 | 0.0124 | 0.0232 | 0.0343 | 0.0510 | 0.0679 | 31% |
| Rb–V | 4.490 | 1 | 0.0054 | 0.0118 | 0.0220 | 0.0325 | 0.0484 | 0.0643 | 29% |
| Rb–V | 4.500 | 1 | 0.0054 | 0.0118 | 0.0220 | 0.0324 | 0.0483 | 0.0642 | 29% |
| Rb–V | 4.516 | 1 | 0.0047 | 0.0094 | 0.0172 | 0.0252 | 0.0375 | 0.0498 | 37% |
| Rb–V | 4.525 | 1 | 0.0048 | 0.0096 | 0.0175 | 0.0257 | 0.0382 | 0.0508 | 37% |
| V–Po | 2.566 | 1 | 0.0017 | 0.0019 | 0.0026 | 0.0035 | 0.0050 | 0.0066 | 90% |
| V–Po | 2.570 | 1 | 0.0017 | 0.0019 | 0.0026 | 0.0036 | 0.0051 | 0.0067 | 90% |
| V–Po | 2.622 | 1 | 0.0017 | 0.0020 | 0.0028 | 0.0037 | 0.0054 | 0.0070 | 89% |
| V–Po | 2.623 | 1 | 0.0017 | 0.0019 | 0.0027 | 0.0037 | 0.0053 | 0.0069 | 89% |
| V–Po | 2.644 | 1 | 0.0019 | 0.0021 | 0.0030 | 0.0041 | 0.0059 | 0.0078 | 87% |
| V–Po | 2.645 | 1 | 0.0019 | 0.0021 | 0.0030 | 0.0041 | 0.0059 | 0.0077 | 87% |
| V–Po | 2.741 | 1 | 0.0021 | 0.0027 | 0.0042 | 0.0059 | 0.0086 | 0.0114 | 78% |
| V–Po | 2.747 | 1 | 0.0020 | 0.0027 | 0.0041 | 0.0058 | 0.0085 | 0.0112 | 79% |
| V–Po | 2.959 | 1 | 0.0028 | 0.0046 | 0.0079 | 0.0115 | 0.0170 | 0.0225 | 63% |
| V–Po | 2.961 | 1 | 0.0028 | 0.0046 | 0.0079 | 0.0114 | 0.0168 | 0.0223 | 62% |
| Rb–Rb | 4.428 | 1 | 0.0067 | 0.0165 | 0.0317 | 0.0471 | 0.0704 | 0.0938 | 21% |
| Rb–Rb | 5.087 | 1 | 0.0063 | 0.0150 | 0.0285 | 0.0424 | 0.0634 | 0.0844 | 19% |
| Rb–Rb | 5.143 | 1 | 0.0066 | 0.0165 | 0.0316 | 0.0470 | 0.0702 | 0.0934 | 15% |
| Rb–Po | 3.765 | 1 | 0.0041 | 0.0093 | 0.0177 | 0.0263 | 0.0393 | 0.0523 | 50% |
| Rb–Po | 3.769 | 1 | 0.0041 | 0.0093 | 0.0177 | 0.0262 | 0.0392 | 0.0521 | 49% |
| Rb–Po | 3.838 | 1 | 0.0044 | 0.0106 | 0.0201 | 0.0299 | 0.0447 | 0.0596 | 41% |
| Rb–Po | 3.842 | 1 | 0.0045 | 0.0107 | 0.0205 | 0.0304 | 0.0455 | 0.0606 | 41% |
| Rb–Po | 3.875 | 1 | 0.0045 | 0.0110 | 0.0210 | 0.0312 | 0.0466 | 0.0620 | 34% |
| Rb–Po | 3.889 | 1 | 0.0045 | 0.0110 | 0.0211 | 0.0314 | 0.0469 | 0.0625 | 36% |
| Rb–Po | 3.889 | 1 | 0.0044 | 0.0109 | 0.0207 | 0.0308 | 0.0460 | 0.0613 | 34% |
| Rb–Po | 3.890 | 1 | 0.0044 | 0.0108 | 0.0206 | 0.0306 | 0.0457 | 0.0608 | 34% |
| Rb–Po | 3.891 | 1 | 0.0044 | 0.0109 | 0.0208 | 0.0310 | 0.0463 | 0.0617 | 36% |
| Rb–Po | 3.895 | 1 | 0.0046 | 0.0114 | 0.0217 | 0.0323 | 0.0483 | 0.0643 | 32% |
| Rb–Po | 3.915 | 1 | 0.0052 | 0.0138 | 0.0266 | 0.0396 | 0.0592 | 0.0788 | 32% |
| Rb–Po | 3.916 | 1 | 0.0052 | 0.0136 | 0.0262 | 0.0390 | 0.0583 | 0.0777 | 33% |
| Rb–Po | 3.938 | 1 | 0.0046 | 0.0113 | 0.0217 | 0.0322 | 0.0482 | 0.0642 | 43% |
| Rb–Po | 3.944 | 1 | 0.0049 | 0.0124 | 0.0239 | 0.0356 | 0.0532 | 0.0709 | 42% |
| Rb–Po | 3.944 | 1 | 0.0046 | 0.0114 | 0.0218 | 0.0324 | 0.0484 | 0.0644 | 42% |
| Rb–Po | 3.945 | 1 | 0.0049 | 0.0125 | 0.0240 | 0.0357 | 0.0534 | 0.0711 | 42% |
| Rb–Po | 3.962 | 1 | 0.0045 | 0.0111 | 0.0213 | 0.0317 | 0.0473 | 0.0630 | 38% |
| Rb–Po | 3.980 | 1 | 0.0046 | 0.0115 | 0.0220 | 0.0327 | 0.0488 | 0.0650 | 37% |
| Rb–Po | 4.231 | 1 | 0.0055 | 0.0151 | 0.0292 | 0.0436 | 0.0652 | 0.0869 | 21% |
| Rb–Po | 4.237 | 1 | 0.0054 | 0.0150 | 0.0291 | 0.0434 | 0.0649 | 0.0865 | 21% |
| Po–Po | 3.136 | 1 | 0.0015 | 0.0025 | 0.0044 | 0.0064 | 0.0095 | 0.0126 | 79% |

Where a shell is narrow, a measurement sees its thermal σ² and the static variance of its lengths added together. By kind, and split at any gap of over 0.2 Å, these are:

| Pair | Contacts in the primitive cell | Mean length (Å) | Static variance (Å²) | Thermal σ² at 20 K (Å²) | At 300 K | Range of lengths (Å) | Range of σ² at 300 K |
| --- | --- | --- | --- | --- | --- | --- | --- |
| Rb–V | 8 | 4.377 | 0.0207 | 0.0052 | 0.0307 | 4.161 to 4.525 | 0.0252 to 0.0345 |
| V–Po from 2.57 Å | 8 | 2.645 | 0.0041 | 0.0018 | 0.0043 | 2.566 to 2.747 | 0.0035 to 0.0059 |
| V–Po from 2.96 Å | 2 | 2.960 | 0.0000 | 0.0028 | 0.0115 | 2.959 to 2.961 | 0.0114 to 0.0115 |
| Rb–Rb from 4.43 Å | 1 | 4.428 | 0.0000 | 0.0067 | 0.0471 | 4.428 to 4.428 | 0.0471 to 0.0471 |
| Rb–Rb from 5.09 Å | 2 | 5.115 | 0.0008 | 0.0064 | 0.0447 | 5.087 to 5.143 | 0.0424 to 0.0470 |
| Rb–Po from 3.77 Å | 18 | 3.894 | 0.0034 | 0.0046 | 0.0322 | 3.765 to 3.980 | 0.0262 to 0.0396 |
| Rb–Po from 4.23 Å | 2 | 4.234 | 0.0000 | 0.0054 | 0.0435 | 4.231 to 4.237 | 0.0434 to 0.0436 |
| Po–Po | 1 | 3.136 | 0.0000 | 0.0015 | 0.0064 | 3.136 to 3.136 | 0.0064 to 0.0064 |

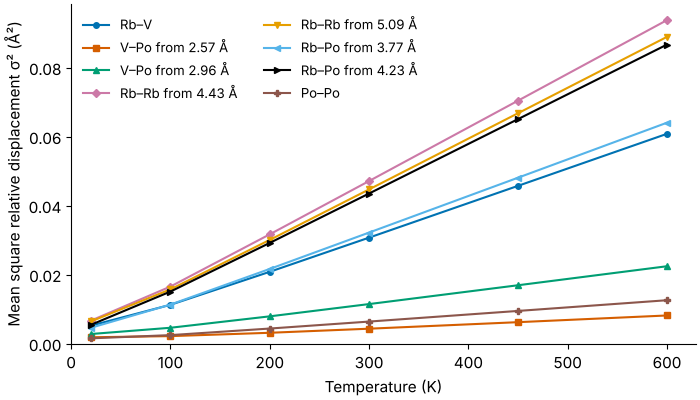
The mean σ² of each kind of near contact in S6. A stiff bond has a small value that rises slowly.

#### Pair distribution

Every pair within 13.5 Å adds a Gaussian of variance σ² at its distance. With ρᵢⱼ(r) the pairs of two elements per Å and per atom, each counted from both of its atoms, ρ the atoms per Å³ and w an element's weight, G(r) = Σ wᵢ·wⱼ·ρᵢⱼ(r)/(⟨w⟩²·r) − 4πr·ρ. Here ρ = 1/36.250. For X-rays w is taken as the atomic number. At 300 K, in 1/Å²:

| r (Å) | X-rays |
| --- | --- |
| 1.20 | −0.42 |
| 1.30 | −0.45 |
| 1.40 | −0.49 |
| 1.50 | −0.52 |
| 1.60 | −0.55 |
| 1.70 | −0.59 |
| 1.80 | −0.62 |
| 1.90 | −0.66 |
| 2.00 | −0.69 |
| 2.10 | −0.73 |
| 2.20 | −0.76 |
| 2.30 | −0.80 |
| 2.40 | −0.82 |
| 2.50 | −0.48 |
| 2.60 | 0.45 |
| 2.70 | −0.03 |
| 2.80 | −0.57 |
| 2.90 | −0.73 |
| 3.00 | −0.65 |
| 3.10 | −0.36 |
| 3.20 | −0.47 |
| 3.30 | −0.68 |
| 3.40 | −0.62 |
| 3.50 | −0.43 |
| 3.60 | 0.14 |
| 3.70 | 1.06 |
| 3.80 | 1.57 |
| 3.90 | 1.52 |
| 4.00 | 1.71 |
| 4.10 | 2.23 |
| 4.20 | 2.08 |
| 4.30 | 1.23 |
| 4.40 | 0.55 |
| 4.50 | 0.10 |
| 4.60 | −0.28 |
| 4.70 | −0.47 |
| 4.80 | −0.45 |
| 4.90 | −0.44 |
| 5.00 | −0.58 |
| 5.10 | −0.73 |
| 5.20 | −0.78 |
| 5.30 | −0.75 |
| 5.40 | −0.77 |
| 5.50 | −0.96 |
| 5.60 | −1.13 |
| 5.70 | −1.07 |
| 5.80 | −0.89 |
| 5.90 | −0.69 |
| 6.00 | −0.54 |
| 6.10 | −0.47 |
| 6.20 | −0.44 |
| 6.30 | −0.31 |
| 6.40 | 0.04 |
| 6.50 | 0.54 |
| 6.60 | 0.99 |
| 6.70 | 1.19 |
| 6.80 | 1.09 |
| 6.90 | 0.71 |
| 7.00 | 0.24 |
| 7.10 | −0.04 |
| 7.20 | 0.11 |
| 7.30 | 0.63 |
| 7.40 | 1.14 |
| 7.50 | 1.30 |
| 7.60 | 1.14 |
| 7.70 | 0.81 |
| 7.80 | 0.42 |
| 7.90 | 0.12 |
| 8.00 | −0.06 |

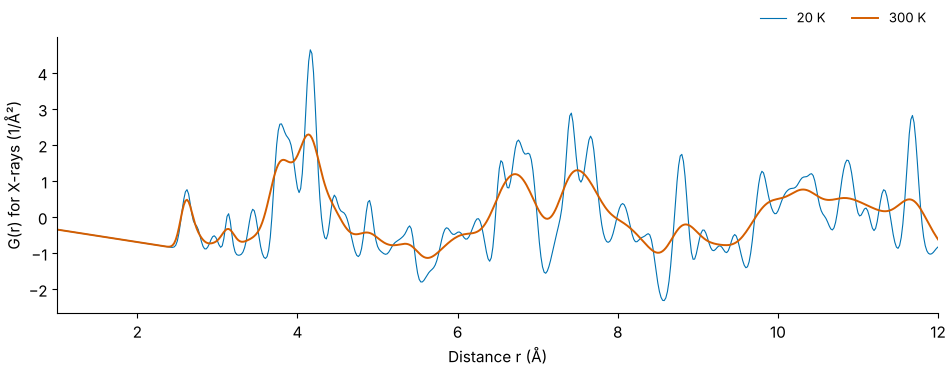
The reduced pair distribution function of S6 at 20 and 300 K, weighted for X-rays. The peaks' widths come from harmonic vibration alone, with no instrument's blur.

#### Kinetic energies and isotopes

An atom's kinetic energy K is half of its share of every mode's energy, and its mean force constant is its mass times its mean square angular frequency. K exceeds the classical 3kT/2 by an amount that, when hot, goes as the force constant over the mass, so among one element's sites the stiffest draws the heavy isotopes most. Modes too soft to count elsewhere are given their classical energy here. For a nominal isotope one unit heavier than the element's mean mass m, whether or not it has one, ln β = (K/kT − 3/2)/(m + 1), to first order in the mass. For the first site below at 300 K that is (42.739/25.852 − 1.5)/(50.94 + 1) = 2.95×10⁻³. Between two phases at equilibrium the difference of their 1000 ln β is the vibrational part of the fractionation, per thousand. In the heaviest elements the nucleus's size matters more.

| Element | Atoms | Nearest neighbour (Å) | K at 20 K (meV) | K at 300 K | K at 600 K | Force constant (N/m) | 1000 ln β at 300 K | At 600 K |
| --- | --- | --- | --- | --- | --- | --- | --- | --- |
| V | 1 | 2.570 | 20.858 | 42.739 | 79.572 | 164 | 2.95 | 0.75 |
| V | 1 | 2.566 | 20.805 | 42.720 | 79.562 | 163 | 2.94 | 0.75 |
| Rb | 1 | 3.769 | 6.244 | 39.111 | 77.723 | 23 | 0.15 | 0.04 |
| Rb | 1 | 3.765 | 6.244 | 39.111 | 77.723 | 23 | 0.15 | 0.04 |
| Po | 1 | 2.622 | 7.036 | 39.381 | 77.860 | 101 | not calculated | not calculated |
| Po | 1 | 2.623 | 7.071 | 39.386 | 77.863 | 102 | not calculated | not calculated |
| Po | 1 | 2.566 | 6.032 | 39.195 | 77.766 | 70 | not calculated | not calculated |
| Po | 1 | 2.570 | 6.015 | 39.190 | 77.764 | 69 | not calculated | not calculated |
| Po | 1 | 2.741 | 6.811 | 39.254 | 77.795 | 79 | not calculated | not calculated |
| Po | 1 | 2.747 | 6.816 | 39.256 | 77.796 | 80 | not calculated | not calculated |

### Limits

As a test, six supercells were drawn from the harmonic phonons' own distribution of displacements, with zero-point motion. This is the rms force that the harmonic constants miss in them, as a share of the whole, at the first of 100, 300 and 600 K where it passes 40%. A large share need not shift an element's mean frequency much.

| T (K) | All atoms of S6 | V | Rb | Po |
| --- | --- | --- | --- | --- |
| 600 | 34% | 30% | 46% | 34% |

The motion is harmonic, so the peaks are symmetric. These values have no error bar of their own. As relaxed in the potential, S6 has only the symmetry P1 within the tolerance used, so tensors' entries that DFT's P-1 forbids, and small differences between its equal sites, shouldn't be trusted. This potential isn't exactly invariant under rotation, so that need not be a real distortion. For Rb in S6 46% of the rms force isn't harmonic at 600 K, so that element's motion is rough from there. No separate long-range electric term is added to the phonons, so the splitting of longitudinal from transverse optical modes is missing at Γ and rough near it. No neutron scattering length is tabulated for Po in pymatgen, so no G(r) is given for neutrons.
